# Simulated properties of Ba5Mg4Br18, polymorph S1 (part 2 of 2)

The nominal charges in Ba5Mg4Br18 are Ba +2, Mg +2 and Br -1. A structure search gave the polymorphs and their orderings their names. “The learned potential” is the interatomic potential of that search. PET-MAD and PET-OMat are open learned potentials, and are named wherever they're used. These logs supplement a report on the compound, whose other calculations supply the inputs that aren't derived here.

S1, an ordered state, as relaxed in r²SCAN+rVV10 with no U, in fractional coordinates:
P1; a 6.999, b 8.142, c 15.677, α 77.7, β 79.6, γ 89.7
Ba 0.951 0.006 0.061
Ba 0.524 0.501 0.083
Ba 0.601 0.837 0.731
Ba 0.173 0.340 0.739
Ba 0.779 0.766 0.399
Mg 0.057 0.666 0.898
Mg 0.707 0.299 0.558
Mg 0.259 0.227 0.439
Mg 0.402 0.035 0.233
Br 0.053 0.464 0.506
Br 0.073 0.610 0.066
Br 0.604 0.390 0.404
Br 0.725 0.824 0.931
Br 0.208 0.305 0.276
Br 0.620 0.760 0.208
Br 0.734 0.203 0.209
Br 0.537 0.584 0.599
Br 0.391 0.512 0.868
Br 0.117 0.833 0.240
Br 0.873 0.365 0.927
Br 0.045 0.722 0.726
Br 0.240 0.975 0.866
Br 0.368 0.932 0.409
Br 0.738 0.217 0.725
Br 0.398 0.134 0.061
Br 0.363 0.114 0.603
Br 0.888 0.029 0.519
Ba has 7 or 8 Br at 3.07–3.81 Å (uncounted ones from 3.90); Mg has 6 Br at 2.57–2.99 Å.
By those neighbours, the Ba polyhedra share corners and edges with one another and form a three-dimensional network; the Mg polyhedra share edges with one another and form isolated groups and chains. All the bonds between cations and anions together form a three-dimensional network.

A calculation below may use another cell or other axes, or relax the structure again.

## Optical transitions of the defects in polymorph S1 of Ba₅Mg₄Br₁₈

Light moves an electron faster than the atoms can follow. So a defect absorbs at its level's distance from a band plus the energy by which its new charge then relaxes, and emits at that distance less the relaxation of its old one. Each of those relaxation energies needs one charge calculated with the atoms where the other charge had left them.

The supercell of 81 atoms, the settings of VASP's r²SCAN+rVV10, the formation energy and the crystal's chemical potentials are those of the native point defects. There the perfect cell's energy was −1318.9742 eV, and HSE06's band edges gave E_v = −0.496 eV and a gap of 5.25 eV.

In such a cell the atoms screen the old charge q′, and only the electrons screen the new one, q. A unit charge's images cost 0.4345 eV with the electronic permittivity (as DFT gave it for the dielectric response, with principal values of 3.25, 3.27 and 3.31) and 0.1709 eV with the static one, so the relaxed atoms hold a charge p = −q′(1 − 0.1709/0.4345). After Gake, Kumagai, Freysoldt and Oba, the correction is then the old charge's own, less 0.4345(q′ + p)², plus 0.4345(q + p)², less (q + p)C + (q − q′)C′. C is the constant by which the sudden change of potential at the far atoms differs from a point charge's, and C′ is the old charge's such constant, from its table. That point charge is put on the atom with the largest share of the orbital, if that is over a quarter, and otherwise on the defect. A transition's error bar has those two constants' scatter and the two states' change with k. Levels in the gap were taken with common defects first. The list needn't be complete, and some of its defects may be rare.

### The Mg-on-Ba antisite (0/−1)

Among the native defects, the two relaxed states gave these values.

| State | E_defect − E_perfect (eV) | Far atoms' constant (V) | E_corr (eV) | E_f against the pure elements, at E_F = 0 (eV) |
|---|---|---|---|---|
| Mg-on-Ba antisite at 0 | 25.222 | 0.000 | 0.000 | 3.06 |
| Mg-on-Ba antisite at −1 | 29.218 | 0.046 | 0.217 | 7.77 |

At charge 0, with the atoms of charge −1, VASP ended with these iterations and levels, in eV.

```
       N       E                     dE             d eps       ncg     rms          rms(c)
DAV:   1    -0.129296381733E+04   -0.12930E+04   -0.20363E+01   592   0.873E+00    0.371E+00
DAV:   2    -0.129284928910E+04    0.11453E+00   -0.11340E+00   624   0.197E+00    0.185E+00
DAV:   3    -0.129277759006E+04    0.71699E-01   -0.28283E-01   600   0.867E-01    0.819E-01
DAV:   4    -0.129277711562E+04    0.47445E-03   -0.52720E-02   728   0.361E-01    0.390E-01
DAV:   5    -0.129277672159E+04    0.39402E-03   -0.39349E-03   632   0.116E-01    0.177E-01
DAV:   6    -0.129277674942E+04   -0.27830E-04   -0.15404E-03   552   0.702E-02
   1 F= -.12927767E+04 E0= -.12927767E+04  d E =-.188504E-17

  free  energy   TOTEN  =     -1292.77674942 eV
  energy  without entropy=    -1292.77674942  energy(sigma->0) =    -1292.77674942

 k-point     1 :       0.2300    0.3120   -0.2500
  band No.  band energies     occupation
    267      -0.3135      2.00000
    268      -0.3065      2.00000
    269      -0.2372      2.00000
    270      -0.2201      2.00000
    271      -0.1972      2.00000
    272       0.0084      2.00000
    273       2.8679      0.00000
    274       4.9663      0.00000
    275       5.0241      0.00000
    276       5.0811      0.00000
    277       5.1461      0.00000
    278       5.1860      0.00000
```

This single point took 3 min of wall time on 16 CPU cores. Its potentials at the atoms were these, and are compared with those of the old charge's relaxed cell. Its atoms are Mg 1 to 13, Br 14 to 67 and Ba 68 to 81.

```
       1 -43.7721       2 -43.7572       3 -43.9175       4 -43.3033       5 -46.4094
       6 -43.8066       7 -43.7174       8 -43.9184       9 -43.2783      10 -43.5256
      11 -43.9218      12 -43.9905      13 -43.3306      14 -68.9253      15 -68.4606
      16 -68.5061      17 -69.2688      18 -68.3263      19 -68.3591      20 -68.1718
      21 -68.7846      22 -69.2774      23 -68.1997      24 -68.6125      25 -68.7125
      26 -68.9962      27 -68.6935      28 -68.7016      29 -68.3911      30 -69.0319
      31 -68.6684      32 -68.8941      33 -68.4204      34 -68.4839      35 -68.6044
      36 -68.2820      37 -68.2937      38 -68.1576      39 -68.7727      40 -68.6959
      41 -68.1646      42 -68.4654      43 -69.2727      44 -68.7400      45 -68.5734
      46 -68.5974      47 -68.2493      48 -68.9437      49 -68.6922      50 -68.8935
      51 -68.2754      52 -68.5526      53 -68.6156      54 -68.2554      55 -68.3178
      56 -68.2279      57 -68.7560      58 -68.6056      59 -68.1533      60 -68.6307
      61 -68.5690      62 -68.5434      63 -68.5957      64 -69.2188      65 -68.3601
      66 -69.1137      67 -68.8250      68 -43.0509      69 -43.5001      70 -43.6693
      71 -43.4222      72 -43.1278      73 -43.3418      74 -43.4550      75 -43.5465
      76 -43.3317      77 -43.2223      78 -43.3815      79 -43.3804      80 -43.5310
      81 -43.3870
```

Here p = 0.607, and C = 0.018 V with a scatter of 0.030 V, so the correction is 0.217 − 0.4345 × (−0.393)² + 0.4345 × (0.607)² − (0.607)(0.018) − (+1)(0.046) = +0.253 eV. Charge 0 then relaxes by (−1292.7767 + (0.253)) − (−1293.7518 + (0.000)) = 1.23 eV.

At charge −1, with the atoms of charge 0, VASP ended with these iterations and levels, in eV.

```
       N       E                     dE             d eps       ncg     rms          rms(c)
...
DAV:  10    -0.128911509191E+04   -0.24532E-01   -0.14534E-01  1368   0.747E-01    0.654E-01
DAV:  11    -0.128911726359E+04   -0.21717E-02   -0.39864E-02  1248   0.333E-01    0.340E-01
DAV:  12    -0.128911698188E+04    0.28171E-03   -0.53329E-03  1360   0.141E-01    0.208E-01
DAV:  13    -0.128911660952E+04    0.37236E-03   -0.48375E-03  1288   0.148E-01    0.105E-01
DAV:  14    -0.128911641871E+04    0.19081E-03   -0.27867E-03  1312   0.104E-01    0.709E-02
DAV:  15    -0.128911630741E+04    0.11130E-03   -0.83967E-04   960   0.589E-02
   1 F= -.12891163E+04 E0= -.12891163E+04  d E =-.202238E-11  mag=     1.0000

  free  energy   TOTEN  =     -1289.11630741 eV
  energy  without entropy=    -1289.11630741  energy(sigma->0) =    -1289.11630741

 spin component 1
 k-point     1 :       0.2300    0.3120   -0.2500
  band No.  band energies     occupation
    268      -0.3808      1.00000
    269      -0.3664      1.00000
    270      -0.3412      1.00000
    271      -0.2481      1.00000
    272      -0.1492      1.00000
    273       4.6929      1.00000
    274       4.8950      0.00000
    275       4.9858      0.00000
    276       5.0532      0.00000
    277       5.1344      0.00000
    278       5.1848      0.00000
    279       5.2042      0.00000
 spin component 2
 k-point     1 :       0.2300    0.3120   -0.2500
  band No.  band energies     occupation
    267      -0.4090      1.00000
    268      -0.3759      1.00000
    269      -0.3614      1.00000
    270      -0.3330      1.00000
    271      -0.2472      1.00000
    272      -0.1446      1.00000
    273       4.9039      0.00000
    274       4.9774      0.00000
    275       5.0503      0.00000
    276       5.0788      0.00000
    277       5.1752      0.00000
    278       5.2031      0.00000
```

This single point took 5 min of wall time on 16 CPU cores. Its potentials at the atoms were these, and are compared with those of the old charge's relaxed cell. Its atoms are Mg 1 to 13, Br 14 to 67 and Ba 68 to 81.

```
       1 -43.5230       2 -43.6947       3 -43.8896       4 -43.5507       5 -42.8535
       6 -43.6389       7 -43.8553       8 -44.1927       9 -43.6436      10 -43.7683
      11 -43.6414      12 -43.8698      13 -43.5226      14 -68.8380      15 -68.4408
      16 -68.5900      17 -69.0201      18 -68.5438      19 -68.5683      20 -68.4978
      21 -68.1101      22 -68.3430      23 -68.4008      24 -68.5565      25 -68.3349
      26 -68.5624      27 -68.7255      28 -68.6532      29 -68.5458      30 -68.8849
      31 -68.8897      32 -69.0067      33 -68.5489      34 -68.7563      35 -68.8321
      36 -68.6439      37 -68.6277      38 -68.4929      39 -68.7854      40 -68.6750
      41 -68.4214      42 -68.6330      43 -68.3261      44 -68.5717      45 -68.7334
      46 -68.6901      47 -68.5617      48 -69.1382      49 -68.7995      50 -69.0207
      51 -68.6231      52 -68.5795      53 -68.7569      54 -68.4788      55 -68.5949
      56 -68.4118      57 -68.7321      58 -68.6596      59 -68.5034      60 -68.5284
      61 -68.8012      62 -68.7047      63 -68.8945      64 -68.3835      65 -68.4771
      66 -68.4823      67 -68.5115      68 -43.3526      69 -43.5351      70 -43.2159
      71 -43.3684      72 -43.2769      73 -43.6377      74 -43.4120      75 -43.4353
      76 -43.6023      77 -43.2551      78 -43.6276      79 -43.4293      80 -43.4005
      81 -43.6108
```

Here p = 0.000, and C = −0.069 V with a scatter of 0.062 V, so the correction is 0.000 − 0.4345 × (0.000)² + 0.4345 × (−1.000)² − (−1.000)(−0.069) − (−1)(0.000) = +0.366 eV. Charge −1 then relaxes by (−1289.1163 + (0.366)) − (−1289.7558 + (0.217)) = 0.79 eV. At these atoms the electron is spread widely enough to count as a band's, so the defect's own relaxation energy may be larger than this.

The level is the difference of the two formation energies, 7.77 − (3.06) = 4.71 eV above the valence band. A carrier spread out at the other charge's atoms, so the marked energies may be only bounds, with no band shape.

| The carrier comes from or goes to the | Zero-phonon line (eV) | Absorption (eV) | Emission (eV) | Width at 300 K (eV) |
|---|---|---|---|---|
| conduction band | 5.25 − 4.71 = 0.54 | 0.54 + 1.23 = 1.77 ± 0.06 | 0.54 − 0.79 = −0.25 ± 0.07 or less (so no light) |  |
| valence band | 4.71 | 4.71 + 0.79 = 5.50 ± 0.07 or more | 4.71 − 1.23 = 3.48 ± 0.06 |  |

### The Mg-on-Ba antisite (−1/−2)

Among the native defects, the two relaxed states gave these values.

| State | E_defect − E_perfect (eV) | Far atoms' constant (V) | E_corr (eV) | E_f against the pure elements, at E_F = 0 (eV) |
|---|---|---|---|---|
| Mg-on-Ba antisite at −1 | 29.218 | 0.046 | 0.217 | 7.77 |
| Mg-on-Ba antisite at −2 | 33.354 | 0.027 | 0.737 | 12.92 |

At charge −1, with the atoms of charge −2, VASP ended with these iterations and levels, in eV.

```
       N       E                     dE             d eps       ncg     rms          rms(c)
...
DAV:  11    -0.128905833227E+04    0.20005E-02   -0.28997E-02  1280   0.337E-01    0.295E-01
DAV:  12    -0.128905423385E+04    0.40984E-02   -0.82562E-03  1376   0.265E-01    0.145E-01
DAV:  13    -0.128905073443E+04    0.34994E-02   -0.85802E-03  1320   0.282E-01    0.846E-02
DAV:  14    -0.128904926554E+04    0.14689E-02   -0.93058E-03  1504   0.286E-01    0.588E-02
DAV:  15    -0.128904986835E+04   -0.60281E-03   -0.74492E-03  1200   0.134E-01    0.132E-01
DAV:  16    -0.128904987964E+04   -0.11289E-04   -0.30329E-04   712   0.288E-02
   1 F= -.12890499E+04 E0= -.12890499E+04  d E =-.181035E-35  mag=     1.0000

  free  energy   TOTEN  =     -1289.04987964 eV
  energy  without entropy=    -1289.04987964  energy(sigma->0) =    -1289.04987964

 spin component 1
 k-point     1 :       0.2300    0.3120   -0.2500
  band No.  band energies     occupation
    268      -0.3318      1.00000
    269      -0.2929      1.00000
    270      -0.2663      1.00000
    271      -0.2328      1.00000
    272      -0.0677      1.00000
    273       1.5925      1.00000
    274       4.7483      0.00000
    275       4.8369      0.00000
    276       4.9462      0.00000
    277       5.0472      0.00000
    278       5.1321      0.00000
    279       5.1574      0.00000
 spin component 2
 k-point     1 :       0.2300    0.3120   -0.2500
  band No.  band energies     occupation
    267      -0.3541      1.00000
    268      -0.3307      1.00000
    269      -0.2925      1.00000
    270      -0.2658      1.00000
    271      -0.2309      1.00000
    272      -0.0675      1.00000
    273       3.3269      0.00000
    274       4.8927      0.00000
    275       4.9889      0.00000
    276       5.0785      0.00000
    277       5.1360      0.00000
    278       5.1829      0.00000
```

This single point took 4 min of wall time on 16 CPU cores. Its potentials at the atoms were these, and are compared with those of the old charge's relaxed cell. Its atoms are Mg 1 to 13, Br 14 to 67 and Ba 68 to 81.

```
       1 -43.6283       2 -43.7713       3 -44.0059       4 -43.3581       5 -44.6255
       6 -43.6898       7 -43.7648       8 -44.0280       9 -43.3606      10 -43.5633
      11 -43.9159      12 -43.9971      13 -43.4087      14 -68.9363      15 -68.4297
      16 -68.5777      17 -68.6824      18 -68.4070      19 -68.3881      20 -68.1959
      21 -68.9138      22 -68.6833      23 -68.2803      24 -68.6767      25 -68.6829
      26 -68.5744      27 -68.8146      28 -68.7226      29 -68.3924      30 -69.0868
      31 -68.7796      32 -69.0364      33 -68.3510      34 -68.5704      35 -68.6625
      36 -68.3591      37 -68.3811      38 -68.2627      39 -68.8511      40 -68.5394
      41 -68.2269      42 -68.4796      43 -68.8638      44 -68.6766      45 -68.6813
      46 -68.6027      47 -68.3320      48 -69.0066      49 -68.7605      50 -68.9240
      51 -68.3311      52 -68.6447      53 -68.5633      54 -68.3646      55 -68.3931
      56 -68.2921      57 -68.6381      58 -68.6626      59 -68.2472      60 -68.4891
      61 -68.5190      62 -68.6065      63 -68.6893      64 -68.7407      65 -68.3543
      66 -69.0967      67 -68.9876      68 -43.1671      69 -43.4895      70 -43.5435
      71 -43.5803      72 -43.0602      73 -43.3475      74 -43.4654      75 -43.5524
      76 -43.3872      77 -43.1541      78 -43.3667      79 -43.4005      80 -43.5000
      81 -43.3929
```

Here p = 1.213, and C = 0.019 V with a scatter of 0.027 V, so the correction is 0.737 − 0.4345 × (−0.787)² + 0.4345 × (0.213)² − (0.213)(0.019) − (+1)(0.027) = +0.457 eV. Charge −1 then relaxes by (−1289.0499 + (0.457)) − (−1289.7558 + (0.217)) = 0.95 eV.

At charge −2, with the atoms of charge −1, VASP ended with these iterations and levels, in eV.

```
       N       E                     dE             d eps       ncg     rms          rms(c)
...
DAV:   2    -0.128512168483E+04    0.11956E+00   -0.10379E+00   648   0.189E+00    0.197E+00
DAV:   3    -0.128505295533E+04    0.68730E-01   -0.38718E-01   608   0.967E-01    0.754E-01
DAV:   4    -0.128505576421E+04   -0.28089E-02   -0.46016E-02   632   0.335E-01    0.521E-01
DAV:   5    -0.128505565545E+04    0.10876E-03   -0.36125E-03   744   0.984E-02    0.288E-01
DAV:   6    -0.128505534569E+04    0.30977E-03   -0.47927E-03   568   0.117E-01    0.675E-02
DAV:   7    -0.128505543401E+04   -0.88326E-04   -0.86983E-04   568   0.500E-02
   1 F= -.12850554E+04 E0= -.12850554E+04  d E =-.155831E-19

  free  energy   TOTEN  =     -1285.05543401 eV
  energy  without entropy=    -1285.05543401  energy(sigma->0) =    -1285.05543401

 k-point     1 :       0.2300    0.3120   -0.2500
  band No.  band energies     occupation
    268      -0.3894      2.00000
    269      -0.3357      2.00000
    270      -0.3002      2.00000
    271      -0.2872      2.00000
    272      -0.2025      2.00000
    273       4.5692      2.00000
    274       4.8301      0.00000
    275       4.9821      0.00000
    276       5.0426      0.00000
    277       5.1345      0.00000
    278       5.1410      0.00000
    279       5.1852      0.00000
```

This single point took 4 min of wall time on 16 CPU cores. Its potentials at the atoms were these, and are compared with those of the old charge's relaxed cell. Its atoms are Mg 1 to 13, Br 14 to 67 and Ba 68 to 81.

```
       1 -43.4582       2 -43.6704       3 -43.9010       4 -43.5724       5 -41.3151
       6 -43.5455       7 -43.9563       8 -44.2732       9 -43.7271      10 -43.8128
      11 -43.5971      12 -43.8621      13 -43.5627      14 -68.8087      15 -68.4544
      16 -68.5900      17 -68.5555      18 -68.5079      19 -68.5236      20 -68.4819
      21 -68.1167      22 -68.1262      23 -68.4697      24 -68.5827      25 -68.3396
      26 -68.2646      27 -68.7841      28 -68.6398      29 -68.4851      30 -68.9020
      31 -68.9458      32 -69.0502      33 -68.5259      34 -68.8501      35 -68.8838
      36 -68.7159      37 -68.6936      38 -68.5740      39 -68.8949      40 -68.6890
      41 -68.4251      42 -68.6914      43 -68.2198      44 -68.5524      45 -68.7994
      46 -68.7910      47 -68.6507      48 -69.2120      49 -68.8616      50 -69.0273
      51 -68.6621      52 -68.6169      53 -68.7211      54 -68.5620      55 -68.6746
      56 -68.4572      57 -68.7318      58 -68.7397      59 -68.6066      60 -68.4466
      61 -68.7928      62 -68.8109      63 -68.9939      64 -68.0506      65 -68.5218
      66 -68.4966      67 -68.5057      68 -43.4094      69 -43.4694      70 -43.0969
      71 -43.4722      72 -43.2470      73 -43.6890      74 -43.4496      75 -43.4294
      76 -43.6642      77 -43.2032      78 -43.6410      79 -43.4942      80 -43.4432
      81 -43.6192
```

Here p = 0.607, and C = −0.072 V with a scatter of 0.048 V, so the correction is 0.217 − 0.4345 × (−0.393)² + 0.4345 × (−1.393)² − (−1.393)(−0.072) − (−1)(0.046) = +0.938 eV. Charge −2 then relaxes by (−1285.0554 + (0.938)) − (−1285.6203 + (0.737)) = 0.77 eV.

The level is the difference of the two formation energies, 12.92 − (7.77) = 5.15 eV above the valence band. Between the two relaxed structures the atoms move by ΔQ = √(Σ m Δr²) = 9.93 amu^½ Å, and the furthest by 0.65 Å. ΔQ counts only the supercell's atoms, so the frequency takes the relaxation energies E′ before any correction, 0.706 eV at charge −1 and 0.565 eV at −2. Taking that one coordinate as harmonic, ħω = ħ√(2E′)/ΔQ is then 7.7 and 6.9 meV. The Huang–Rhys factors, the corrected energies over those, are 122.3 and 110.6. An emission band's width is √(8 ln 2) S_g ħω_g √(coth(ħω_e/2kT)/S_e), where g is the state that it ends in and e the one that it starts from.

| The carrier comes from or goes to the | Zero-phonon line (eV) | Absorption (eV) | Emission (eV) | Width at 300 K (eV) |
|---|---|---|---|---|
| conduction band | 5.25 − 5.15 = 0.10 | 0.10 + 0.95 = 1.05 ± 0.06 | 0.10 − 0.77 = −0.67 ± 0.09 (so no light) |  |
| valence band | 5.15 | 5.15 + 0.77 = 5.92 ± 0.09 | 5.15 − 0.95 = 4.21 ± 0.06 | 0.58 |

### The Br vacancy (+1/0)

Among the native defects, the two relaxed states gave these values.

| State | E_defect − E_perfect (eV) | Far atoms' constant (V) | E_corr (eV) | E_f against the pure elements, at E_F = 0 (eV) |
|---|---|---|---|---|
| Br vacancy at +1 | 13.016 | 0.081 | 0.090 | −0.45 |
| Br vacancy at 0 | 16.640 | 0.000 | 0.000 | 3.58 |

At charge +1, with the atoms of charge 0, VASP ended with these iterations and levels, in eV.

```
       N       E                     dE             d eps       ncg     rms          rms(c)
DAV:   1    -0.130498938795E+04   -0.13050E+04   -0.20152E+01   592   0.875E+00    0.368E+00
DAV:   2    -0.130488591937E+04    0.10347E+00   -0.11645E+00   616   0.197E+00    0.185E+00
DAV:   3    -0.130481595163E+04    0.69968E-01   -0.25786E-01   624   0.843E-01    0.852E-01
DAV:   4    -0.130481409272E+04    0.18589E-02   -0.60241E-02   704   0.400E-01    0.371E-01
DAV:   5    -0.130481369060E+04    0.40212E-03   -0.58901E-03   592   0.132E-01    0.180E-01
DAV:   6    -0.130481370666E+04   -0.16060E-04   -0.14754E-03   544   0.665E-02
   1 F= -.13048137E+04 E0= -.13048137E+04  d E =-.452760E-30

  free  energy   TOTEN  =     -1304.81370666 eV
  energy  without entropy=    -1304.81370666  energy(sigma->0) =    -1304.81370666

 k-point     1 :       0.2300    0.3120   -0.2500
  band No.  band energies     occupation
    267      -0.3855      2.00000
    268      -0.3680      2.00000
    269      -0.3481      2.00000
    270      -0.3207      2.00000
    271      -0.2482      2.00000
    272      -0.2189      2.00000
    273       2.3680      0.00000
    274       4.4857      0.00000
    275       4.6219      0.00000
    276       4.7884      0.00000
    277       4.9791      0.00000
    278       5.0625      0.00000
```

This single point took 2 min of wall time on 16 CPU cores. Its potentials at the atoms were these, and are compared with those of the old charge's relaxed cell. Its atoms are Mg 1 to 12, Br 13 to 65 and Ba 66 to 80.

```
       1 -43.6472       2 -43.5895       3 -43.9165       4 -43.3297       5 -43.4443
       6 -43.6097       7 -43.8518       8 -43.4652       9 -43.4300      10 -43.7332
      11 -44.3351      12 -45.0906      13 -69.0346      14 -68.6675      15 -68.5146
      16 -68.5899      17 -68.4063      18 -69.0770      19 -68.1897      20 -68.6396
      21 -68.5218      22 -68.3446      23 -68.5264      24 -68.5874      25 -69.6575
      26 -68.4509      27 -68.2119      28 -68.8177      29 -68.5702      30 -68.5709
      31 -68.3688      32 -68.4486      33 -68.4447      34 -68.3323      35 -68.3190
      36 -68.6775      37 -68.5372      38 -68.4563      39 -68.2775      40 -68.4586
      41 -68.4315      42 -68.4198      43 -68.5192      44 -68.4691      45 -68.3595
      46 -68.8060      47 -68.8055      48 -68.8771      49 -68.3735      50 -68.6539
      51 -68.6508      52 -69.0818      53 -68.9863      54 -68.5666      55 -68.5644
      56 -68.4724      57 -68.3034      58 -68.5672      59 -68.4319      60 -68.4122
      61 -68.6101      62 -68.5574      63 -69.2488      64 -69.0779      65 -68.6643
      66 -43.0689      67 -43.3165      68 -43.3442      69 -43.3956      70 -43.6022
      71 -43.6431      72 -43.4189      73 -43.2562      74 -43.2330      75 -43.3135
      76 -43.2743      77 -43.7909      78 -43.2929      79 -43.3671      80 -44.6621
```

Here p = 0.000, and C = 0.007 V with a scatter of 0.033 V, so the correction is 0.000 − 0.4345 × (0.000)² + 0.4345 × (1.000)² − (1.000)(0.007) − (+1)(0.000) = +0.428 eV. Charge +1 then relaxes by (−1304.8137 + (0.428)) − (−1305.9580 + (0.090)) = 1.48 eV.

At charge 0, with the atoms of charge +1, VASP ended with these iterations and levels, in eV.

```
       N       E                     dE             d eps       ncg     rms          rms(c)
...
DAV:  11    -0.130145484226E+04   -0.36734E-01   -0.57038E-02  1336   0.385E-01    0.362E-01
DAV:  12    -0.130147468804E+04   -0.19846E-01   -0.35205E-02  1232   0.301E-01    0.194E-01
DAV:  13    -0.130147893299E+04   -0.42449E-02   -0.14000E-02  1272   0.199E-01    0.134E-01
DAV:  14    -0.130147829159E+04    0.64139E-03   -0.40648E-03  1312   0.168E-01    0.654E-02
DAV:  15    -0.130147825326E+04    0.38330E-04   -0.31114E-03  1168   0.966E-02    0.687E-02
DAV:  16    -0.130147822381E+04    0.29457E-04   -0.25218E-04   672   0.270E-02
   1 F= -.13014782E+04 E0= -.13014782E+04  d E =-.482963E-12  mag=     1.0000

  free  energy   TOTEN  =     -1301.47822381 eV
  energy  without entropy=    -1301.47822381  energy(sigma->0) =    -1301.47822381

 spin component 1
 k-point     1 :       0.2300    0.3120   -0.2500
  band No.  band energies     occupation
    268      -0.4068      1.00000
    269      -0.3682      1.00000
    270      -0.3071      1.00000
    271      -0.2427      1.00000
    272      -0.2060      1.00000
    273       4.6160      1.00000
    274       4.8644      0.00000
    275       4.9268      0.00000
    276       4.9917      0.00000
    277       5.0421      0.00000
    278       5.1451      0.00000
    279       5.1563      0.00000
 spin component 2
 k-point     1 :       0.2300    0.3120   -0.2500
  band No.  band energies     occupation
    267      -0.4218      1.00000
    268      -0.4018      1.00000
    269      -0.3651      1.00000
    270      -0.3020      1.00000
    271      -0.2366      1.00000
    272      -0.2000      1.00000
    273       4.8764      0.00000
    274       4.9280      0.00000
    275       4.9644      0.00000
    276       5.0458      0.00000
    277       5.1427      0.00000
    278       5.1614      0.00000
```

This single point took 5 min of wall time on 16 CPU cores. Its potentials at the atoms were these, and are compared with those of the old charge's relaxed cell. Its atoms are Mg 1 to 12, Br 13 to 65 and Ba 66 to 80.

```
       1 -43.6412       2 -43.8871       3 -44.0264       4 -43.5010       5 -43.7510
       6 -43.8015       7 -44.1003       8 -43.3737       9 -43.6511      10 -43.7567
      11 -43.9877      12 -43.1449      13 -68.8929      14 -68.1833      15 -68.6852
      16 -68.7522      17 -68.3864      18 -68.3859      19 -68.4137      20 -68.8288
      21 -68.7186      22 -68.6988      23 -68.6409      24 -68.6051      25 -68.6520
      26 -68.8251      27 -68.4749      28 -69.1354      29 -68.8923      30 -68.9897
      31 -68.5779      32 -68.6198      33 -68.7595      34 -68.5096      35 -68.5662
      36 -68.0585      37 -68.8833      38 -68.7724      39 -68.3911      40 -68.6146
      41 -68.7897      42 -68.7908      43 -68.8011      44 -68.7173      45 -68.5451
      46 -69.1214      47 -68.7009      48 -69.0189      49 -68.5035      50 -68.4264
      51 -68.7657      52 -68.2989      53 -68.2011      54 -68.4544      55 -68.6756
      56 -68.6376      57 -68.3559      58 -68.5647      59 -68.7565      60 -68.7751
      61 -68.5824      62 -68.7407      63 -68.2356      64 -69.0535      65 -68.8098
      66 -43.3800      67 -43.4331      68 -43.5412      69 -43.6115      70 -43.5286
      71 -42.8850      72 -43.6133      73 -43.6338      74 -43.6291      75 -43.5969
      76 -43.2672      77 -43.4672      78 -43.5003      79 -43.5165      80 -43.1342
```

Here p = −0.607, and C = −0.050 V with a scatter of 0.091 V, so the correction is 0.090 − 0.4345 × (0.393)² + 0.4345 × (−0.607)² − (−0.607)(−0.050) − (−1)(0.081) = +0.233 eV. Charge 0 then relaxes by (−1301.4782 + (0.233)) − (−1302.3340 + (0.000)) = 1.09 eV. At these atoms the electron is spread widely enough to count as a band's, so the defect's own relaxation energy may be larger than this.

The level is the difference of the two formation energies, 3.58 − (−0.45) = 4.03 eV above the valence band. A carrier spread out at the other charge's atoms, so the marked energies may be only bounds, with no band shape.

| The carrier comes from or goes to the | Zero-phonon line (eV) | Absorption (eV) | Emission (eV) | Width at 300 K (eV) |
|---|---|---|---|---|
| conduction band | 5.25 − 4.03 = 1.22 | 1.22 + 1.48 = 2.70 ± 0.04 | 1.22 − 1.09 = 0.13 ± 0.08 or less |  |
| valence band | 4.03 | 4.03 + 1.09 = 5.12 ± 0.08 or more | 4.03 − 1.48 = 2.55 ± 0.04 |  |

### The Br vacancy (0/−1)

Among the native defects, the two relaxed states gave these values.

| State | E_defect − E_perfect (eV) | Far atoms' constant (V) | E_corr (eV) | E_f against the pure elements, at E_F = 0 (eV) |
|---|---|---|---|---|
| Br vacancy at 0 | 16.640 | 0.000 | 0.000 | 3.58 |
| Br vacancy at −1 | 20.441 | 0.048 | 0.219 | 8.10 |

At charge 0, with the atoms of charge −1, VASP ended with these iterations and levels, in eV.

```
       N       E                     dE             d eps       ncg     rms          rms(c)
...
DAV:  11    -0.130135827203E+04   -0.94939E-03   -0.33040E-02  1248   0.327E-01    0.281E-01
DAV:  12    -0.130135649941E+04    0.17726E-02   -0.64387E-03  1400   0.201E-01    0.149E-01
DAV:  13    -0.130135411959E+04    0.23798E-02   -0.49911E-03  1304   0.231E-01    0.660E-02
DAV:  14    -0.130135323422E+04    0.88536E-03   -0.60813E-03  1424   0.195E-01    0.633E-02
DAV:  15    -0.130135334314E+04   -0.10892E-03   -0.33258E-03  1136   0.971E-02    0.847E-02
DAV:  16    -0.130135329436E+04    0.48784E-04   -0.22168E-04   672   0.274E-02
   1 F= -.13013533E+04 E0= -.13013533E+04  d E =-.530317E-23  mag=     1.0000

  free  energy   TOTEN  =     -1301.35329436 eV
  energy  without entropy=    -1301.35329436  energy(sigma->0) =    -1301.35329436

 spin component 1
 k-point     1 :       0.2300    0.3120   -0.2500
  band No.  band energies     occupation
    268      -0.3716      1.00000
    269      -0.3471      1.00000
    270      -0.2961      1.00000
    271      -0.2665      1.00000
    272      -0.1687      1.00000
    273       0.8654      1.00000
    274       4.1082      0.00000
    275       4.3153      0.00000
    276       4.8570      0.00000
    277       4.8954      0.00000
    278       5.0364      0.00000
    279       5.0807      0.00000
 spin component 2
 k-point     1 :       0.2300    0.3120   -0.2500
  band No.  band energies     occupation
    267      -0.3880      1.00000
    268      -0.3699      1.00000
    269      -0.3458      1.00000
    270      -0.2946      1.00000
    271      -0.2658      1.00000
    272      -0.1646      1.00000
    273       2.6352      0.00000
    274       4.5661      0.00000
    275       4.7264      0.00000
    276       4.8954      0.00000
    277       5.0219      0.00000
    278       5.0562      0.00000
```

This single point took 5 min of wall time on 16 CPU cores. Its potentials at the atoms were these, and are compared with those of the old charge's relaxed cell. Its atoms are Mg 1 to 12, Br 13 to 65 and Ba 66 to 80.

```
       1 -43.7130       2 -43.6737       3 -43.9817       4 -43.4192       5 -43.5509
       6 -43.6695       7 -43.8774       8 -43.4432       9 -43.4971      10 -43.7616
      11 -44.0942      12 -44.6952      13 -69.0406      14 -68.7846      15 -68.5504
      16 -68.6770      17 -68.4625      18 -69.0835      19 -68.2076      20 -68.7053
      21 -68.6513      22 -68.4832      23 -68.6184      24 -68.6828      25 -69.1963
      26 -68.5969      27 -68.3053      28 -68.9185      29 -68.6575      30 -68.6246
      31 -68.4369      32 -68.5307      33 -68.5548      34 -68.3385      35 -68.3917
      36 -68.5738      37 -68.6351      38 -68.5676      39 -68.2620      40 -68.5190
      41 -68.5406      42 -68.5137      43 -68.5788      44 -68.5523      45 -68.3562
      46 -68.8294      47 -68.5830      48 -68.9111      49 -68.3247      50 -68.7654
      51 -68.6262      52 -68.2821      53 -68.8530      54 -68.0446      55 -68.5645
      56 -68.4669      57 -68.2751      58 -68.5886      59 -68.5261      60 -68.5005
      61 -68.6309      62 -68.6257      63 -68.9719      64 -69.0884      65 -68.7163
      66 -43.0788      67 -43.3672      68 -43.4337      69 -43.4470      70 -43.5739
      71 -43.6357      72 -43.4323      73 -43.3629      74 -43.3139      75 -43.3780
      76 -43.2309      77 -43.6271      78 -43.2899      79 -43.4057      80 -44.1880
```

Here p = 0.607, and C = 0.019 V with a scatter of 0.034 V, so the correction is 0.219 − 0.4345 × (−0.393)² + 0.4345 × (0.607)² − (0.607)(0.019) − (+1)(0.048) = +0.252 eV. Charge 0 then relaxes by (−1301.3533 + (0.252)) − (−1302.3340 + (0.000)) = 1.23 eV.

At charge −1, with the atoms of charge 0, VASP ended with these iterations and levels, in eV.

```
       N       E                     dE             d eps       ncg     rms          rms(c)
...
DAV:   2    -0.129790591398E+04    0.13315E+00   -0.10985E+00   640   0.196E+00    0.205E+00
DAV:   3    -0.129782736925E+04    0.78545E-01   -0.42224E-01   616   0.106E+00    0.754E-01
DAV:   4    -0.129783164072E+04   -0.42715E-02   -0.65005E-02   632   0.399E-01    0.497E-01
DAV:   5    -0.129783115647E+04    0.48425E-03   -0.40382E-03   688   0.102E-01    0.282E-01
DAV:   6    -0.129783085625E+04    0.30022E-03   -0.60165E-03   592   0.128E-01    0.738E-02
DAV:   7    -0.129783091195E+04   -0.55703E-04   -0.96045E-04   560   0.540E-02
   1 F= -.12978309E+04 E0= -.12978309E+04  d E =-.213342E-12

  free  energy   TOTEN  =     -1297.83091195 eV
  energy  without entropy=    -1297.83091195  energy(sigma->0) =    -1297.83091195

 k-point     1 :       0.2300    0.3120   -0.2500
  band No.  band energies     occupation
    268      -0.3685      2.00000
    269      -0.3418      2.00000
    270      -0.3187      2.00000
    271      -0.1565      2.00000
    272      -0.1401      2.00000
    273       4.4662      2.00000
    274       4.8355      0.00000
    275       4.8830      0.00000
    276       4.9572      0.00000
    277       5.0306      0.00000
    278       5.1068      0.00000
    279       5.1448      0.00000
```

This single point took 3 min of wall time on 16 CPU cores. Its potentials at the atoms were these, and are compared with those of the old charge's relaxed cell. Its atoms are Mg 1 to 12, Br 13 to 65 and Ba 66 to 80.

```
       1 -43.6574       2 -43.9579       3 -44.0798       4 -43.5681       5 -43.8386
       6 -43.8458       7 -44.1121       8 -43.3675       9 -43.6716      10 -43.7566
      11 -43.9194      12 -42.1336      13 -68.9210      14 -68.2969      15 -68.6967
      16 -68.7935      17 -68.4372      18 -68.2071      19 -68.4939      20 -68.8660
      21 -68.7689      22 -68.7717      23 -68.7324      24 -68.6175      25 -68.5019
      26 -68.9285      27 -68.4873      28 -69.1850      29 -68.9699      30 -68.9652
      31 -68.6240      32 -68.6829      33 -68.8287      34 -68.5115      35 -68.6225
      36 -68.0865      37 -68.9830      38 -68.8978      39 -68.4098      40 -68.5511
      41 -68.8897      42 -68.8285      43 -68.8579      44 -68.7690      45 -68.4729
      46 -69.1527      47 -68.6428      48 -68.9889      49 -68.4664      50 -68.3654
      51 -68.6311      52 -68.0802      53 -68.2882      54 -68.1718      55 -68.5292
      56 -68.5884      57 -68.3850      58 -68.5753      59 -68.7840      60 -68.7876
      61 -68.5195      62 -68.7735      63 -68.0639      64 -69.0644      65 -68.8139
      66 -43.3926      67 -43.3933      68 -43.6125      69 -43.6981      70 -43.4739
      71 -42.6585      72 -43.5812      73 -43.7333      74 -43.7161      75 -43.6391
      76 -43.2882      77 -43.4412      78 -43.5086      79 -43.5271      80 -42.9801
```

Here p = 0.000, and C = −0.047 V with a scatter of 0.034 V, so the correction is 0.000 − 0.4345 × (0.000)² + 0.4345 × (−1.000)² − (−1.000)(−0.047) − (−1)(0.000) = +0.387 eV. Charge −1 then relaxes by (−1297.8309 + (0.387)) − (−1298.5327 + (0.219)) = 0.87 eV.

The level is the difference of the two formation energies, 8.10 − (3.58) = 4.52 eV above the valence band. Between the two relaxed structures the atoms move by ΔQ = √(Σ m Δr²) = 8.78 amu^½ Å, and the furthest by 0.93 Å. ΔQ counts only the supercell's atoms, so the frequency takes the relaxation energies E′ before any correction, 0.981 eV at charge 0 and 0.702 eV at −1. Taking that one coordinate as harmonic, ħω = ħ√(2E′)/ΔQ is then 10.3 and 8.7 meV. The Huang–Rhys factors, the corrected energies over those, are 119.5 and 99.7. An emission band's width is √(8 ln 2) S_g ħω_g √(coth(ħω_e/2kT)/S_e), where g is the state that it ends in and e the one that it starts from.

| The carrier comes from or goes to the | Zero-phonon line (eV) | Absorption (eV) | Emission (eV) | Width at 300 K (eV) |
|---|---|---|---|---|
| conduction band | 5.25 − 4.52 = 0.73 | 0.73 + 1.23 = 1.97 ± 0.08 | 0.73 − 0.87 = −0.14 ± 0.04 (so no light) |  |
| valence band | 4.52 | 4.52 + 0.87 = 5.39 ± 0.04 | 4.52 − 1.23 = 3.28 ± 0.08 | 0.71 |

### The Mg vacancy (−1/−2)

Among the native defects, the two relaxed states gave these values.

| State | E_defect − E_perfect (eV) | Far atoms' constant (V) | E_corr (eV) | E_f against the pure elements, at E_F = 0 (eV) |
|---|---|---|---|---|
| Mg vacancy at −1 | 10.614 | 0.058 | 0.229 | 7.31 |
| Mg vacancy at −2 | 10.751 | 0.046 | 0.776 | 8.49 |

At charge −1, with the atoms of charge −2, VASP ended with these iterations and levels, in eV.

```
       N       E                     dE             d eps       ncg     rms          rms(c)
...
DAV:  11    -0.130813786886E+04   -0.12492E-01   -0.20122E-01  1248   0.708E-01    0.972E-01
DAV:  12    -0.130813450319E+04    0.33657E-02   -0.73677E-02  1256   0.360E-01    0.532E-01
DAV:  13    -0.130813657222E+04   -0.20690E-02   -0.16167E-02  1216   0.195E-01    0.305E-01
DAV:  14    -0.130813755162E+04   -0.97940E-03   -0.37249E-03  1184   0.126E-01    0.148E-01
DAV:  15    -0.130813776122E+04   -0.20960E-03   -0.23055E-03  1152   0.864E-02    0.973E-02
DAV:  16    -0.130813779703E+04   -0.35816E-04   -0.91500E-04   880   0.633E-02
   1 F= -.13081378E+04 E0= -.13081343E+04  d E =-.709260E-02  mag=    -1.0009

  free  energy   TOTEN  =     -1308.13779703 eV
  energy  without entropy=    -1308.13070443  energy(sigma->0) =    -1308.13425073

 spin component 1
 k-point     1 :       0.2300    0.3120   -0.2500
  band No.  band energies     occupation
    270      -0.4245      1.00000
    271      -0.3971      1.00000
    272      -0.3677      1.00000
    273      -0.3335      1.00000
    274      -0.3038      0.99999
    275      -0.2582      0.83248
    276      -0.2309      0.16755
    277       4.9158      0.00000
    278       5.0286      0.00000
    279       5.0546      0.00000
    280       5.1057      0.00000
    281       5.2105      0.00000
 spin component 2
 k-point     1 :       0.2300    0.3120   -0.2500
  band No.  band energies     occupation
    271      -0.4416      1.00000
    272      -0.4299      1.00000
    273      -0.3976      1.00000
    274      -0.3896      1.00000
    275      -0.3305      1.00000
    276      -0.3028      0.99998
    277       4.9139      0.00000
    278       5.0268      0.00000
    279       5.0516      0.00000
    280       5.1029      0.00000
    281       5.2083      0.00000
    282       5.2358      0.00000
```

This single point took 8 min of wall time on 16 CPU cores. Its potentials at the atoms were these, and are compared with those of the old charge's relaxed cell. Its atoms are Mg 1 to 11, Br 12 to 65 and Ba 66 to 80.

```
       1 -43.6266       2 -43.9586       3 -43.5855       4 -43.6468       5 -43.7350
       6 -43.9384       7 -43.5294       8 -43.6706       9 -43.7781      10 -44.0319
      11 -43.5264      12 -68.9499      13 -68.5247      14 -68.7741      15 -68.7002
      16 -68.6959      17 -68.7155      18 -68.6262      19 -68.3867      20 -68.6686
      21 -68.4947      22 -68.7383      23 -68.5940      24 -68.6734      25 -68.7162
      26 -68.4868      27 -68.5781      28 -68.7401      29 -68.3670      30 -68.4673
      31 -68.6038      32 -68.4407      33 -68.7603      34 -68.5202      35 -68.6130
      36 -68.4213      37 -68.6773      38 -68.4721      39 -68.5006      40 -68.5921
      41 -68.7266      42 -68.6774      43 -68.8021      44 -68.5951      45 -68.4752
      46 -68.9908      47 -68.7804      48 -68.9044      49 -68.5291      50 -68.6503
      51 -68.7332      52 -68.4840      53 -68.6098      54 -68.4373      55 -68.7564
      56 -68.7055      57 -68.4615      58 -68.5141      59 -68.6926      60 -68.6583
      61 -68.7218      62 -68.5743      63 -68.4856      64 -69.0132      65 -68.6468
      66 -43.3106      67 -43.6280      68 -43.2813      69 -43.3911      70 -43.4109
      71 -43.2476      72 -43.5125      73 -43.4290      74 -43.5003      75 -43.4286
      76 -43.2604      77 -43.4901      78 -43.4148      79 -43.4495      80 -43.4844
```

Here p = 1.213, and C = 0.082 V with a scatter of 0.053 V, so the correction is 0.776 − 0.4345 × (−0.787)² + 0.4345 × (0.213)² − (0.213)(0.082) − (+1)(0.046) = +0.463 eV. Charge −1 then relaxes by (−1308.1343 + (0.463)) − (−1308.3600 + (0.229)) = 0.46 eV. At these atoms the hole is spread widely enough to count as a band's, so the defect's own relaxation energy may be larger than this.

At charge −2, with the atoms of charge −1, VASP ended with these iterations and levels, in eV.

```
       N       E                     dE             d eps       ncg     rms          rms(c)
DAV:   1    -0.130770281178E+04   -0.13077E+04   -0.20221E+01   600   0.877E+00    0.370E+00
DAV:   2    -0.130761061961E+04    0.92192E-01   -0.11665E+00   632   0.197E+00    0.186E+00
DAV:   3    -0.130754196139E+04    0.68658E-01   -0.25784E-01   640   0.848E-01    0.858E-01
DAV:   4    -0.130754055973E+04    0.14017E-02   -0.61358E-02   728   0.399E-01    0.368E-01
DAV:   5    -0.130754020383E+04    0.35590E-03   -0.56267E-03   608   0.126E-01    0.182E-01
DAV:   6    -0.130754022900E+04   -0.25175E-04   -0.12649E-03   568   0.612E-02
   1 F= -.13075402E+04 E0= -.13075402E+04  d E =-.416643E-11

  free  energy   TOTEN  =     -1307.54022900 eV
  energy  without entropy=    -1307.54022900  energy(sigma->0) =    -1307.54022900

 k-point     1 :       0.2300    0.3120   -0.2500
  band No.  band energies     occupation
    271      -0.0223      2.00000
    272       0.0042      2.00000
    273       0.1867      2.00000
    274       0.3610      2.00000
    275       0.7471      2.00000
    276       1.5606      2.00000
    277       4.7893      0.00000
    278       4.9345      0.00000
    279       4.9696      0.00000
    280       5.0183      0.00000
    281       5.0935      0.00000
    282       5.1169      0.00000
```

This single point took 3 min of wall time on 16 CPU cores. Its potentials at the atoms were these, and are compared with those of the old charge's relaxed cell. Its atoms are Mg 1 to 11, Br 12 to 65 and Ba 66 to 80.

```
       1 -43.8637       2 -43.2461       3 -43.3386       4 -43.6303       5 -43.9422
       6 -43.8571       7 -43.6657       8 -43.9298       9 -43.8891      10 -44.2621
      11 -43.6226      12 -68.7090      13 -68.7155      14 -66.7307      15 -68.8025
      16 -68.2523      17 -68.3968      18 -68.1486      19 -67.9349      20 -68.7798
      21 -68.5671      22 -68.6298      23 -68.7708      24 -68.9513      25 -68.7232
      26 -67.7070      27 -68.5037      28 -67.4128      29 -67.8969      30 -68.1572
      31 -68.5399      32 -68.5102      33 -68.8458      34 -68.4458      35 -68.5739
      36 -68.6195      37 -68.6720      38 -68.5407      39 -68.2280      40 -68.8970
      41 -68.4409      42 -68.5452      43 -68.3528      44 -68.9027      45 -68.6604
      46 -69.1277      47 -69.0573      48 -69.1458      49 -68.7729      50 -68.7963
      51 -69.0503      52 -68.7103      53 -68.7567      54 -68.4472      55 -69.0417
      56 -69.0193      57 -68.4963      58 -68.7027      59 -68.9099      60 -68.8463
      61 -68.8341      62 -68.6526      63 -68.6898      64 -69.2545      65 -68.7242
      66 -43.4256      67 -43.5617      68 -43.3547      69 -43.1799      70 -43.1350
      71 -43.5645      72 -43.6831      73 -43.2201      74 -43.4458      75 -43.3777
      76 -43.3244      77 -43.7959      78 -43.7402      79 -43.7861      80 -43.6565
```

Here p = 0.607, and C = −0.024 V with a scatter of 0.070 V, so the correction is 0.229 − 0.4345 × (−0.393)² + 0.4345 × (−1.393)² − (−1.393)(−0.024) − (−1)(0.058) = +1.031 eV. Charge −2 then relaxes by (−1307.5402 + (1.031)) − (−1308.2234 + (0.776)) = 0.94 eV.

The level is the difference of the two formation energies, 8.49 − (7.31) = 1.18 eV above the valence band. A carrier spread out at the other charge's atoms, so the marked energies may be only bounds, with no band shape.

| The carrier comes from or goes to the | Zero-phonon line (eV) | Absorption (eV) | Emission (eV) | Width at 300 K (eV) |
|---|---|---|---|---|
| conduction band | 5.25 − 1.18 = 4.07 | 4.07 + 0.46 = 4.53 ± 0.07 or more | 4.07 − 0.94 = 3.13 ± 0.13 |  |
| valence band | 1.18 | 1.18 + 0.94 = 2.12 ± 0.13 | 1.18 − 0.46 = 0.72 ± 0.07 or less |  |

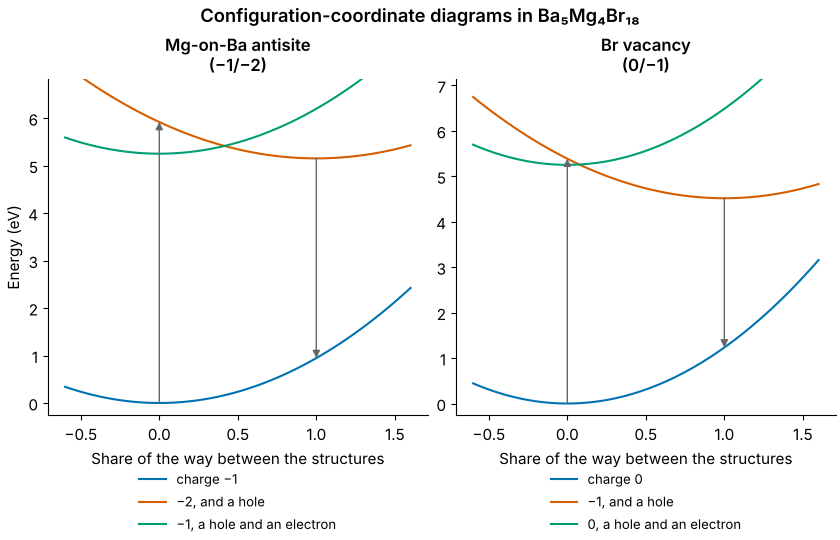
For two transitions that have a band shape, each charge state's energy along the straight line between the two relaxed structures, drawn as a parabola through its two calculated points. The arrow up is absorption of an electron from the valence band into the defect, and any arrow down is emission as a hole is caught. The green curve is the blue one raised by the gap.

### Limits

Only two points fix each parabola, so a large change of structure is described roughly. No transition's strength was calculated, nor the rate at which it would pass without light, so these are where bands would lie and not how bright they would be. An absorption above the gap would be hidden by the crystal's own. The error bars leave out the cell's size and the functional.
